# Simulated properties of LiAgH2O2, polymorph S420

The nominal charges in LiAgH2O2 are Li +1, Ag +1, H +1 and O -2. A structure search gave the polymorphs and their orderings their names. “The learned potential” is the interatomic potential of that search. These logs supplement a report on the compound, whose other calculations supply the inputs that aren't derived here.

S420, an ordered state, as relaxed in r²SCAN+rVV10 with no U, in fractional coordinates:
P-1; a 3.151, b 5.349, c 13.523, α 89.9, β 87.2, γ 90.0
Li 2i 0.748 0.664 0.196
Li 2i 0.762 0.165 0.304
Ag 2i 0.772 0.253 0.016
Ag 2i 0.729 0.753 0.484
H 2i 0.196 0.968 0.148
H 2i 0.149 0.344 0.170
H 2i 0.360 0.844 0.329
H 2i 0.311 0.469 0.352
O 2i 0.264 0.793 0.137
O 2i 0.850 0.301 0.169
O 2i 0.658 0.801 0.331
O 2i 0.246 0.294 0.363
Li has 4 O at 1.88–2.00 Å; Ag has 2 O at 2.09–2.12 Å; H has 1 O at 0.97 Å.
By those neighbours, the Li polyhedra share corners with one another and form sheets; no two Ag share an anion; no two H share an anion. All the bonds between cations and anions together form a three-dimensional network.

A calculation below may use another cell or other axes, or relax the structure again.

## Thermal conductivity of the lattice of polymorph S420

The phonons here are calculated in the learned interatomic potential that was used for the structure search.

Phonons carry heat in two ways. Each mode travels as a particle until it is scattered, which gives κ = Σ c·v·v·τ/V from its heat capacity c, group velocity v and lifetime τ. Where branches lie closer together than their widths, heat also passes between them like a wave. That second part, the coherence, comes from the terms of the Green–Kubo formula that join two different branches at one wave vector, each weighted by a Lorentzian of their difference in frequency with the sum of their widths. It is negligible in simple crystals, but its share grows with temperature, and it can dominate in large or soft cells. Both need the modes' widths, and so the cubic part of the energy.

### Polymorph S420

The structure (24 atoms in the primitive cell) is at rest in the potential, and its harmonic constants come from a supercell of 576 atoms.

#### How anharmonic it is

Six supercells were drawn at each temperature from the harmonic phonons' own distribution of displacements, with zero-point motion and without modes under 0.3 THz. The measure is the rms of the force that the harmonic constants miss, over the rms of the whole force. Perturbation theory is taken here to be rough where that passes 0.4.

| T (K) | All atoms | H | Li | O | Ag |
| --- | --- | --- | --- | --- | --- |
| 100 | 0.504 | 0.508 | 0.289 | 0.509 | 0.211 |
| 300 | 0.591 | 0.600 | 0.381 | 0.597 | 0.301 |
| 600 | 0.749 | 0.769 | 0.506 | 0.753 | 0.471 |

#### Third-order force constants

Each atom of the primitive cell was moved by ±0.03 Å along each axis, together with each atom within 4.68 Å of it, in a supercell of 192 atoms. That took 37,152 supercells. From the force F on a third atom, Φ = −[F(+,+) − F(+,−) − F(−,+) + F(−,−)]/(4h²), where h is the step. The constants were kept for the 21,768 ordered sets of three atoms, the first in the primitive cell, that all lie within that range of one another. They should not depend on the order of the three, and averaging over the orders changed them by 0.32%. They should also sum to zero over any one atom, since moving the whole crystal costs nothing. The cut-off breaks that rule slightly, and restoring it changed them by 0.21%.

#### Widths

A mode decays into two others, or merges with one, at a rate given by the golden rule, and its width is that rate over 2π. The sum runs over a mesh of 252 wave vectors, of which 76 are distinct, with tetrahedra for the conservation of energy. Natural isotopes add a width that doesn't depend on temperature. Widths here are full widths in THz, and a lifetime is τ = 1/(2π × width). These are the optical modes at Γ. The rule fails for a mode that is wider than its frequency, and overstates the isotopes' width in a flat branch. No separate long-range electric term is added to the phonons, so the splitting of longitudinal from transverse optical modes is missing at Γ and rough near it.

| Mode | THz | Width at 100 K | 300 K | 600 K | From isotopes | Lifetime at 300 K (ps) |
| --- | --- | --- | --- | --- | --- | --- |
| 4 | 1.29 | 0.0032 | 0.0155 | 0.0356 | 0.0001 | 10.2 |
| 5 | 1.51 | 0.0112 | 0.0380 | 0.0777 | 0.0001 | 4.18 |
| 6 | 1.58 | 0.0127 | 0.0436 | 0.0895 | 0.0001 | 3.64 |
| 7 | 1.69 | 0.0157 | 0.0511 | 0.1041 | 0.0001 | 3.10 |
| 8 | 1.81 | 0.0339 | 0.1123 | 0.2299 | 0.0002 | 1.42 |
| 9 | 1.91 | 0.0546 | 0.1717 | 0.3460 | 0.0001 | 0.927 |
| 10 | 2.11 | 0.0465 | 0.1472 | 0.2976 | 0.0004 | 1.08 |
| 11 | 2.36 | 0.0258 | 0.0811 | 0.1642 | 0.0016 | 1.92 |
| 12 | 2.45 | 0.0605 | 0.1860 | 0.3749 | 0.0004 | 0.854 |
| 13 | 3.14 | 0.0244 | 0.0827 | 0.1712 | 0.0002 | 1.92 |
| 14 | 3.20 | 0.0484 | 0.1660 | 0.3464 | 0.0001 | 0.959 |
| 15 | 3.70 | 0.3955 | 1.2765 | 2.6323 | 0.0003 | 0.125 |
| 16 | 3.74 | 0.0560 | 0.1761 | 0.3568 | 0.0003 | 0.902 |
| 17 | 3.82 | 0.0830 | 0.2707 | 0.5616 | 0.0003 | 0.587 |
| 18 | 3.93 | 0.0485 | 0.1546 | 0.3219 | 0.0003 | 1.03 |
| 19 | 4.29 | 0.3453 | 1.0619 | 2.1666 | 0.0004 | 0.150 |
| 20 | 4.83 | 0.1141 | 0.3422 | 0.6922 | 0.0005 | 0.465 |
| 21 | 5.66 | 0.6627 | 1.9848 | 4.0225 | 0.0002 | 0.0802 |
| 22 | 5.67 | 0.3900 | 1.1879 | 2.4165 | 0.0002 | 0.134 |
| 23 | 6.06 | 0.0963 | 0.3167 | 0.6617 | 0.0003 | 0.502 |
| 24 | 6.38 | 0.4265 | 1.3260 | 2.7232 | 0.0005 | 0.120 |
| 25 | 7.29 | 0.0832 | 0.2997 | 0.6482 | 0.0010 | 0.529 |
| 26 | 7.99 | 0.0854 | 0.3100 | 0.6604 | 0.0017 | 0.511 |
| 27 | 8.68 | 0.1107 | 0.4283 | 0.9080 | 0.0009 | 0.371 |
| 28 | 9.15 | 0.1023 | 0.3987 | 0.8543 | 0.0006 | 0.399 |
| 29 | 10.64 | 0.1378 | 0.4670 | 0.9707 | 0.0021 | 0.339 |
| 30 | 10.66 | 0.0674 | 0.2132 | 0.4374 | 0.0066 | 0.724 |
| 31 | 11.59 | 0.3210 | 1.2335 | 2.5965 | 0.1045 | 0.119 |
| 32 | 12.38 | 0.1116 | 0.3703 | 0.7686 | 0.0199 | 0.408 |
| 33 | 12.57 | 0.4648 | 1.6491 | 3.4278 | 0.0613 | 0.0930 |
| 34 | 12.80 | 0.3056 | 0.9223 | 1.9017 | 0.0715 | 0.160 |
| 35 | 13.11 | 1.0027 | 3.3132 | 6.8633 | 0.0094 | 0.0479 |
| 36 | 13.18 | 1.0197 | 3.3104 | 6.8146 | 0.0036 | 0.0480 |
| 37 | 13.23 | 0.9762 | 3.2281 | 6.7117 | 0.0072 | 0.0492 |
| 38 | 13.31 | 0.1896 | 0.6275 | 1.2968 | 0.0057 | 0.251 |
| 39 | 13.90 | 3.2299 | 9.8304 | overdamped | 0.0027 | 0.0162 |
| 40 | 14.43 | 0.2474 | 0.7116 | 1.4294 | 0.0049 | 0.222 |
| 41 | 14.46 | 2.0851 | 6.8153 | 13.9432 | 0.0109 | 0.0233 |
| 42 | 14.61 | 2.9694 | 9.3093 | overdamped | 0.0089 | 0.0171 |
| 43 | 14.87 | 3.0395 | 9.4240 | overdamped | 0.0189 | 0.0169 |
| 44 | 14.99 | 1.1843 | 3.6533 | 7.4016 | 0.0098 | 0.0434 |
| 45 | 15.21 | 1.0104 | 3.1518 | 6.4136 | 0.0180 | 0.0502 |
| 46 | 15.45 | 0.5706 | 1.6450 | 3.3079 | 0.0522 | 0.0938 |
| 47 | 15.47 | 0.7491 | 2.2382 | 4.5180 | 0.0161 | 0.0706 |
| 48 | 15.82 | 0.2297 | 0.6323 | 1.2724 | 0.1496 | 0.204 |
| 49 | 16.23 | 0.3492 | 0.8899 | 1.7539 | 0.0879 | 0.163 |
| 50 | 16.54 | 0.5968 | 1.5189 | 2.9942 | 0.1440 | 0.0957 |
| 51 | 16.69 | 0.2798 | 0.6581 | 1.2760 | 0.0120 | 0.238 |
| 52 | 17.20 | 0.7085 | 1.7693 | 3.4732 | 0.0197 | 0.0890 |
| 53 | 19.95 | 1.0096 | 2.4107 | 4.6953 | 0.0094 | 0.0658 |
| 54 | 20.01 | 0.9460 | 2.3628 | 4.6603 | 0.0154 | 0.0669 |
| 55 | 20.04 | 0.9284 | 2.2491 | 4.4032 | 0.0147 | 0.0703 |
| 56 | 20.05 | 1.0163 | 2.4478 | 4.7822 | 0.0136 | 0.0647 |
| 57 | 24.18 | 0.4730 | 1.0845 | 2.1073 | 0.0000 | 0.147 |
| 58 | 24.28 | 0.4980 | 1.0305 | 1.9563 | 0.0120 | 0.153 |
| 59 | 25.04 | 0.4886 | 1.2414 | 2.4441 | 0.0479 | 0.123 |
| 60 | 26.64 | 0.7365 | 1.5679 | 2.9507 | 0.0000 | 0.102 |
| 61 | 27.40 | 0.8863 | 1.9348 | 3.6535 | 0.0051 | 0.0820 |
| 62 | 27.80 | 0.6315 | 1.3370 | 2.4910 | 0.0787 | 0.112 |
| 63 | 27.87 | 0.5318 | 1.1099 | 2.0606 | 0.0407 | 0.138 |
| 64 | 28.09 | 0.7537 | 1.4917 | 2.7350 | 0.0431 | 0.104 |
| 65 | 111.86 | 0.0082 | 0.0325 | 0.0694 | the rule fails | none |
| 66 | 111.86 | 0.0081 | 0.0319 | 0.0683 | the rule fails | none |
| 67 | 111.89 | 0.0047 | 0.0188 | 0.0401 | the rule fails | none |
| 68 | 111.89 | 0.0055 | 0.0219 | 0.0467 | the rule fails | none |
| 69 | 113.45 | 0.0794 | 0.2076 | 0.4013 | the rule fails | none |
| 70 | 113.48 | 0.0917 | 0.2440 | 0.4738 | the rule fails | none |
| 71 | 113.50 | 0.0919 | 0.2380 | 0.4586 | the rule fails | none |
| 72 | 113.54 | 0.0782 | 0.1995 | 0.3828 | the rule fails | none |

Over the whole mesh at 300 K, with the branches numbered by frequency and the means weighted by heat capacity:

| Branch | Mean THz | Heat capacity (kJ/(m³ K)) | Mean speed (km/s) | Mean width (THz) | Particle conductivity (mW/(m K)) |
| --- | --- | --- | --- | --- | --- |
| 1 | 1.07 | 57.9 | 1.046 | 0.2420 | 27.6 |
| 2 | 1.23 | 58.4 | 0.992 | 0.2156 | 55.3 |
| 3 | 1.45 | 58.3 | 0.993 | 0.1900 | 44.3 |
| 4 | 1.58 | 58.5 | 0.817 | 0.1969 | 34.5 |
| 5 | 1.80 | 58.4 | 0.853 | 0.2007 | 68.5 |
| 6 | 1.90 | 58.3 | 0.687 | 0.1954 | 10.9 |
| 7 | 2.01 | 58.3 | 0.726 | 0.1864 | 29.8 |
| 8 | 2.09 | 58.3 | 0.687 | 0.2083 | 12.5 |
| 9 | 2.23 | 58.2 | 0.704 | 0.2812 | 11.9 |
| 10 | 2.33 | 58.1 | 0.581 | 0.1732 | 11.6 |
| 11 | 2.46 | 58.0 | 0.656 | 0.2210 | 10.8 |
| 12 | 2.59 | 58.0 | 0.999 | 0.4154 | 13.1 |
| 13 | 3.03 | 57.6 | 1.370 | 0.7400 | 14.5 |
| 14 | 3.23 | 57.5 | 1.362 | 0.5926 | 20.4 |
| 15 | 3.80 | 57.0 | 1.274 | 0.9626 | 8.5 |
| 16 | 4.01 | 56.8 | 1.452 | 1.0369 | 12.3 |
| 17 | 4.49 | 56.3 | 1.458 | 0.7572 | 11.0 |
| 18 | 4.78 | 56.0 | 1.540 | 0.9150 | 10.1 |
| 19 | 5.26 | 55.4 | 1.493 | 0.7179 | 12.4 |
| 20 | 5.48 | 55.2 | 1.111 | 0.5700 | 8.5 |
| 21 | 6.33 | 54.0 | 0.901 | 0.5903 | 4.9 |
| 22 | 6.57 | 53.7 | 0.984 | 0.5054 | 6.9 |
| 23 | 6.84 | 53.3 | 0.838 | 0.5370 | 4.5 |
| 24 | 7.02 | 53.0 | 0.834 | 0.5434 | 4.2 |
| 25 | 7.78 | 51.7 | 1.085 | 0.5004 | 8.3 |
| 26 | 8.00 | 51.4 | 1.216 | 0.5046 | 9.6 |
| 27 | 8.56 | 50.4 | 1.239 | 0.5358 | 9.2 |
| 28 | 8.82 | 49.9 | 1.334 | 0.5624 | 10.1 |
| 29 | 10.91 | 45.9 | 1.261 | 0.5911 | 10.5 |
| 30 | 11.12 | 45.5 | 1.228 | 0.8216 | 7.1 |
| 31 | 11.55 | 44.6 | 1.092 | 1.2266 | 4.3 |
| 32 | 11.72 | 44.2 | 1.536 | 1.0314 | 12.5 |
| 33 | 12.37 | 42.8 | 0.729 | 1.8434 | 0.9 |
| 34 | 12.52 | 42.5 | 0.891 | 1.7695 | 1.2 |
| 35 | 12.70 | 42.1 | 0.883 | 1.7815 | 1.3 |
| 36 | 12.84 | 41.8 | 1.021 | 1.6844 | 1.9 |
| 37 | 13.39 | 40.7 | 0.655 | 1.0709 | 1.2 |
| 38 | 13.56 | 40.3 | 0.616 | 1.4254 | 0.7 |
| 39 | 13.88 | 39.6 | 0.818 | 1.6631 | 1.3 |
| 40 | 14.03 | 39.3 | 0.959 | 1.6515 | 2.0 |
| 41 | 14.62 | 38.0 | 0.677 | 1.5150 | 1.0 |
| 42 | 14.75 | 37.7 | 0.681 | 1.6271 | 0.8 |
| 43 | 14.99 | 37.2 | 0.662 | 1.4234 | 1.1 |
| 44 | 15.18 | 36.8 | 0.586 | 1.4759 | 0.8 |
| 45 | 15.54 | 36.0 | 0.739 | 1.5244 | 0.9 |
| 46 | 15.72 | 35.6 | 0.661 | 1.7522 | 0.6 |
| 47 | 16.11 | 34.7 | 0.997 | 2.2978 | 1.1 |
| 48 | 16.23 | 34.5 | 1.043 | 2.3679 | 1.2 |
| 49 | 17.48 | 31.7 | 2.041 | 4.9951 | 1.7 |
| 50 | 17.62 | 31.4 | 1.886 | 4.6989 | 1.5 |
| 51 | 17.86 | 30.9 | 1.791 | 4.7302 | 1.4 |
| 52 | 18.01 | 30.6 | 1.662 | 4.5103 | 1.3 |
| 53 | 21.00 | 24.7 | 1.997 | 3.0268 | 2.0 |
| 54 | 21.09 | 24.5 | 2.057 | 2.9990 | 2.1 |
| 55 | 21.75 | 23.3 | 1.876 | 2.9734 | 1.8 |
| 56 | 21.80 | 23.2 | 1.887 | 2.9841 | 1.8 |
| 57 | 24.71 | 18.3 | 0.530 | 1.4331 | 0.2 |
| 58 | 24.77 | 18.2 | 0.544 | 1.3832 | 0.2 |
| 59 | 25.37 | 17.3 | 1.333 | 1.6079 | 1.3 |
| 60 | 25.66 | 16.9 | 1.551 | 1.7096 | 1.6 |
| 61 | 27.79 | 14.0 | 0.776 | 1.3287 | 0.4 |
| 62 | 27.90 | 13.8 | 0.811 | 1.2525 | 0.5 |
| 63 | 28.22 | 13.4 | 0.590 | 1.1464 | 0.3 |
| 64 | 28.27 | 13.4 | 0.613 | 1.1764 | 0.3 |
| 65 | 111.97 | 0.0 | 0.140 | the rule fails | 0.0 |
| 66 | 111.98 | 0.0 | 0.143 | the rule fails | 0.0 |
| 67 | 112.01 | 0.0 | 0.158 | the rule fails | 0.0 |
| 68 | 112.03 | 0.0 | 0.163 | the rule fails | 0.0 |
| 69 | 113.44 | 0.0 | 0.053 | the rule fails | 0.0 |
| 70 | 113.45 | 0.0 | 0.063 | the rule fails | 0.0 |
| 71 | 113.48 | 0.0 | 0.106 | the rule fails | 0.0 |
| 72 | 113.51 | 0.0 | 0.104 | the rule fails | 0.0 |

The heat capacity comes to 2.71 MJ/(m³ K), and the last column to 0.557 W/(m K). The mean mode moves at 1.06 km/s and has a width of 1.1 THz, against a mean spacing between branches of 113.61/72 = 1.6 THz. Weighted by the particle conductivity, the median speed is 1.85 km/s, the median lifetime 0.94 ps and the median mean free path 1.2 nm.

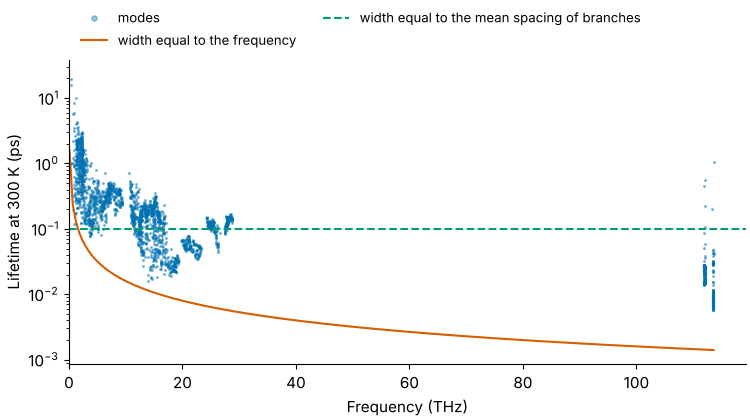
The lifetimes at 300 K of 2,500 modes of S420, picked at random from the mesh's distinct wave vectors. Modes below the dashed line overlap their neighbours, as do some above it where branches crowd. Below the solid line a mode would hardly oscillate, and 4 of those drawn lie there. The short lifetimes in flat branches from 111.9 THz up are probably artefacts of the rule for isotopes, which fails there.

#### The conductivity

Conductivities are in W/(m K). x, y and z are the Cartesian axes in which the conventional cell's unit vectors are a = (1.000, −0.010, 0.001), b = (0.010, 1.000, 0.000), c = (0.041, 0.000, 0.999).

| T (K) | xx | yy | zz | yz | xz | xy | Mean as particles | Mean between branches | Mean in total | Width ÷ frequency, capped at 100%, mean by heat capacity |
| --- | --- | --- | --- | --- | --- | --- | --- | --- | --- | --- |
| 50 | 1.869 | 1.796 | 4.968 | −0.007 | 0.748 | −0.001 | 2.592 | 0.286 | 2.878 | 2.1% |
| 100 | 1.383 | 1.542 | 2.921 | −0.004 | 0.427 | 0.002 | 1.449 | 0.500 | 1.949 | 4.3% |
| 150 | 1.264 | 1.513 | 2.283 | −0.003 | 0.328 | 0.003 | 1.030 | 0.657 | 1.687 | 6.4% |
| 200 | 1.229 | 1.522 | 1.992 | −0.003 | 0.280 | 0.003 | 0.801 | 0.780 | 1.581 | 8.6% |
| 300 | 1.223 | 1.567 | 1.719 | −0.002 | 0.228 | 0.003 | 0.557 | 0.946 | 1.503 | 12.8% |
| 400 | 1.233 | 1.609 | 1.581 | −0.002 | 0.198 | 0.004 | 0.428 | 1.046 | 1.474 | 16.9% |
| 500 | 1.246 | 1.641 | 1.493 | −0.002 | 0.178 | 0.004 | 0.347 | 1.113 | 1.460 | 21.0% |
| 600 | 1.260 | 1.665 | 1.431 | −0.002 | 0.163 | 0.004 | 0.292 | 1.160 | 1.452 | 24.9% |
| 750 | 1.281 | 1.691 | 1.364 | −0.002 | 0.148 | 0.004 | 0.236 | 1.210 | 1.445 | 30.5% |
| 900 | 1.303 | 1.708 | 1.316 | −0.001 | 0.138 | 0.004 | 0.197 | 1.245 | 1.443 | 35.6% |

At 300 K the principal values are 1.13, 1.57 and 1.81, and the terms between branches give 63% of the mean. From 300 to 600 K the mean goes as T to the power −0.05, where particles with a classical heat capacity would give −1. The value at 50 K hangs on few modes, and is the least sure.

With the heat capacity C, the mean conductivity gives the diffusivity κ/C, which sets how fast a change of temperature spreads, and the effusivity √(κC), which sets how much heat a surface takes up.

| T (K) | κ (W/(m K)) | C (MJ/(m³ K)) | Diffusivity (mm²/s) | Effusivity (W √s/(m² K)) |
| --- | --- | --- | --- | --- |
| 100 | 1.95 | 1.25 | 1.55 | 1560 |
| 300 | 1.50 | 2.71 | 0.554 | 2020 |
| 600 | 1.45 | 3.40 | 0.426 | 2220 |

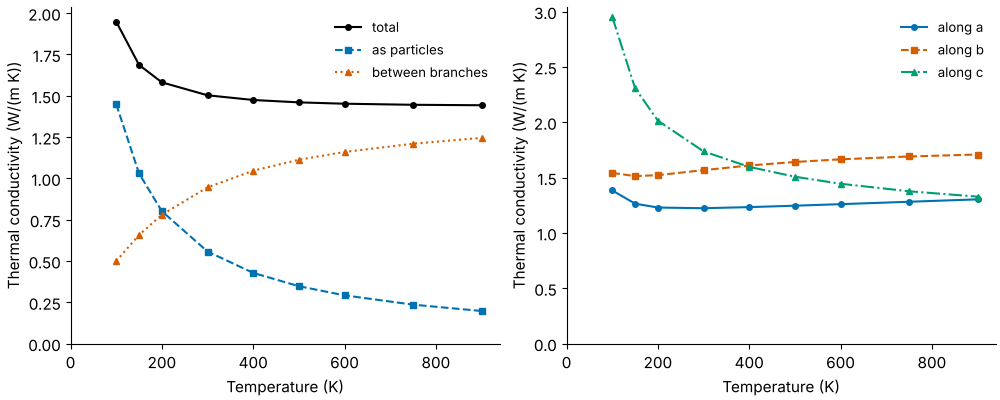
The lattice's thermal conductivity of S420, from the first run (on a mesh, with Lorentzian lines), as the mean over directions with its two parts (left), and in total along the conventional cell's axes (right).

#### Which phonons carry it

| Frequency (THz) | Particle conductivity at 300 K (mW/(m K)) |
| --- | --- |
| 0.00 to 5.68 | 424.0 |
| 5.68 to 11.36 | 79.5 |
| 11.36 to 17.04 | 36.8 |
| 17.04 to 22.72 | 11.5 |
| 22.72 to 28.40 | 4.9 |
| 28.40 to 34.09 | 0.3 |
| 34.09 to 39.77 | 0.0 |
| 39.77 to 45.45 | 0.0 |
| 45.45 to 51.13 | 0.0 |
| 51.13 to 56.81 | 0.0 |
| 56.81 to 62.49 | 0.0 |
| 62.49 to 68.17 | 0.0 |
| 68.17 to 73.85 | 0.0 |
| 73.85 to 79.53 | 0.0 |
| 79.53 to 85.21 | 0.0 |
| 85.21 to 90.89 | 0.0 |
| 90.89 to 96.57 | 0.0 |
| 96.57 to 102.26 | 0.0 |
| 102.26 to 107.94 | 0.0 |
| 107.94 to 113.62 | 0.0 |

| Mean free path up to (nm) | Share of the particle conductivity |
| --- | --- |
| 0.060 | 0.6% |
| 0.12 | 3.3% |
| 0.24 | 9.8% |
| 0.48 | 24.9% |
| 0.96 | 44.3% |
| 1.9 | 58.2% |
| 3.9 | 69.2% |
| 7.7 | 78.4% |
| 15 | 83.6% |
| 31 | 97.6% |

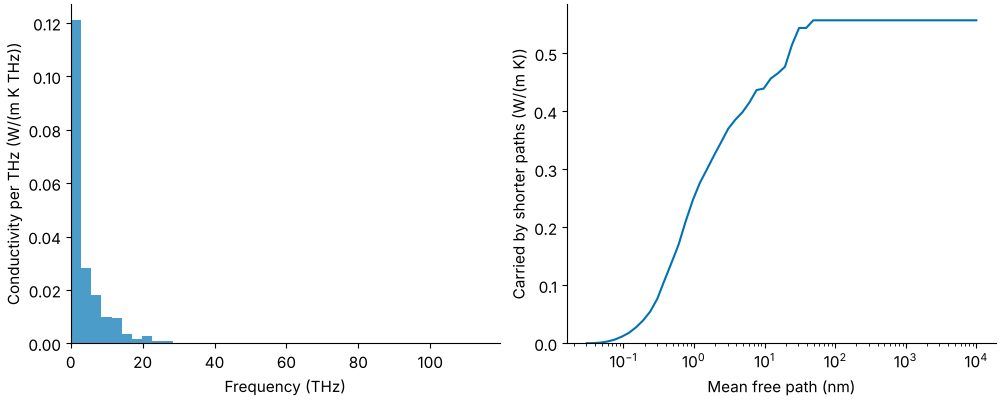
Which phonons of S420 carry the particle part of the conductivity at 300 K, by frequency (left) and accumulated over mean free path (right). Half of it comes from under 2.1 THz, and half from paths shorter than 1.2 nm.

Walls a distance L apart add a rate of about v/L to each mode. This is the mean conductivity with them, taking the terms between branches as unchanged, beside that of an isotopically pure crystal.

| T (K) | Large crystal | L = 10 nm | L = 30 nm | L = 100 nm | L = 1,000 nm | No isotopes |
| --- | --- | --- | --- | --- | --- | --- |
| 100 | 1.95 | 1.24 | 1.49 | 1.71 | 1.91 | 1.96 |
| 300 | 1.50 | 1.37 | 1.43 | 1.47 | 1.50 | 1.51 |
| 600 | 1.45 | 1.41 | 1.43 | 1.44 | 1.45 | 1.45 |

#### Convergence

At 300 K, as means over directions in W/(m K):

| Run | Wave vectors | Range of the constants (Å) | As particles | Between branches | Total |
| --- | --- | --- | --- | --- | --- |
| Main | 252 | 4.68 | 0.557 | 0.946 | 1.503 |
| Coarser mesh | 100 | 4.68 | 0.443 | 0.926 | 1.369 |
| Coarser mesh and shorter range | 100 | 3.84 | 0.437 | 0.930 | 1.367 |

The runs' differences give an error bar on the mean at 300 K. Where the finer mesh gives more, what a mesh misses is taken to go as its spacing.

| Source | Arithmetic | Change (W/(m K)) |
| --- | --- | --- |
| Mesh, carried on to an endless one | (1.503 − 1.369)/(∛(252/100) − 1) | 0.371 |
| Range of the constants | 1.367 − 1.369 | −0.002 |

The root of the sum of their squares is 0.371 W/(m K).

A finite mesh misses the longest sound waves, and relaxation times treat collisions that keep the crystal momentum as if they resisted the flow. Both tend to make the value too low, and leaving out four-phonon scattering and defects makes it too high.

### The polymorph's values

At 300 K the mean is 1.5 ± 0.4 W/(m K). That bar is the mean's alone, and covers the mesh and the range of the third-order constants, but those constants weren't tested against DFT for S420. It doesn't cover the harmonic supercell's size, four-phonon scattering, the shift of frequencies with temperature or defects, which may matter more.

At 300 K S420 conducts 1.22, 1.57 and 1.74 W/(m K) along its conventional axes a, b and c. Half of its particle part comes from mean free paths under 1.2 nm, and grains of 30 nm would bring the mean down to 1.43 W/(m K).

In S420 the modes' widths at 300 K average 13% of their frequencies, counting none as over 100%, and modes wider than their frequency hold 0.2% of the heat capacity. The theory takes the widths to be small, so the value is far rougher than its bar. With the force constants interpolated between the supercell's own wave vectors, S420 has imaginary modes down to 0.19i THz, which are left out of any sum that meets them. At q = (1/8, 0, 0) in the conventional cell's reciprocal axes, interpolation gives 0.19i THz, and a supercell that holds that wave vector gives 0.32 THz. So that mode is an artefact of the interpolation. In S420 50% of the rms force at 100 K isn't harmonic, so its values at that temperature and above are rough. No separate long-range electric term is added to the phonons, so the splitting of longitudinal from transverse optical modes is missing at Γ and rough near it. The values are for a perfect crystal, and assume that the phase survives at each temperature.

The terms between branches here have Lorentzian lines, which overstate the pairs of modes that lie far apart in frequency. A rough test took the modes as damped oscillators instead, with 16 wave vectors, a small supercell and the widths found before. At 300 K it lowers the mean conductivity of S420 by 9%, or 15% in the worst direction. So the values with Lorentzians are probably too high by about that much, which their bars don't cover.

## Powder patterns and thermal motion of polymorph S420

DFT here is VASP in r²SCAN+rVV10.

The phonons here are calculated in the learned interatomic potential that was used for the structure search.

A powder pattern is how a laboratory would recognise the phase. The lines' places follow from the cell by Bragg's law, λ = 2d sin θ, and their strengths from the structure factor F = Σ f·exp(−2π² g·U·g)·exp(2πi g·r), summed over the atoms. Here g is the reciprocal vector of length 1/d, r an atom's place, U its tensor of mean square displacements, and f its scattering strength. For X-rays f starts at the atomic number and falls with sin θ/λ, and for neutrons it's a fixed length, which doesn't grow with the atomic number. Both come from standard tables for neutral, natural atoms. The wavelength is set to λ = 1.5406 Å (copper Kα₁) throughout.

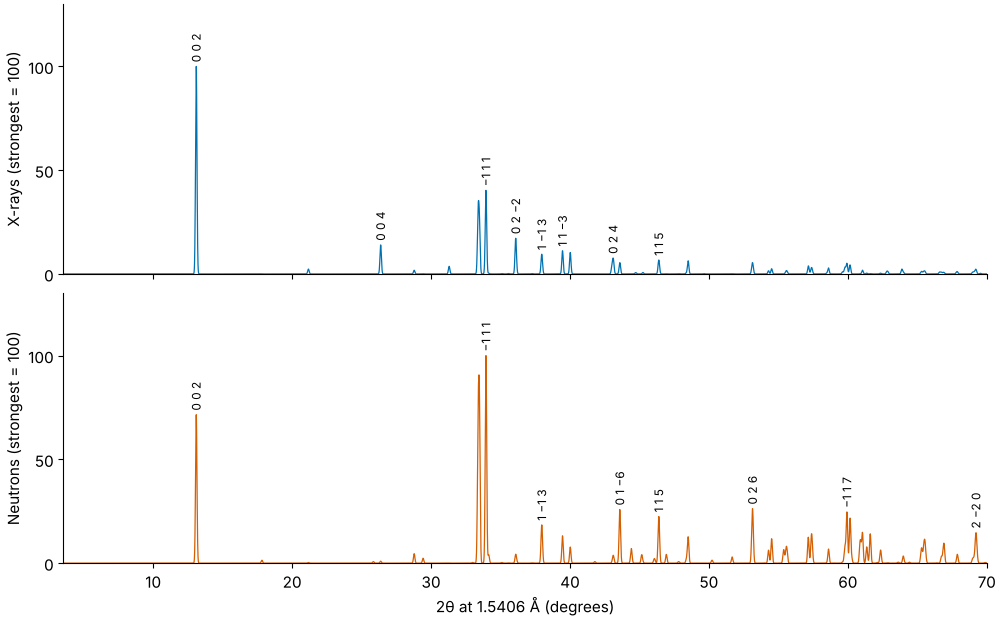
The calculated powder pattern of S420, for X-rays (top) and neutrons (bottom). Lines are given a full width of 0.12°, and some strong peaks are labelled, in the conventional cell of S420, by the reflection that adds the most at their top.

### Polymorph S420

DFT's static cell, in P-1, has a = 3.151, b = 5.349 and c = 13.523 Å, with α = 89.9°, β = 87.2° and γ = 90.0°. No thermal expansion could be calculated for it, so that cell is used, and a warm sample's lines would shift.

#### Thermal motion

An atom of mass m has U = Σ E·e·e*/(m·ω²), averaged over the mesh's wave vectors and summed over the branches, where E is a mode's energy with its zero-point part and e the atom's part of its eigenvector. These come from the learned potential's harmonic phonons, on a mesh of 18×10×4. A finite mesh misses a little of the longest waves' motion. At 300 K the distinct sites have the following, in Å², with B = 8π²U for the mean.

| Element and Wyckoff letter | x | y | z | Least U | Middle | Greatest | Mean U | B |
| --- | --- | --- | --- | --- | --- | --- | --- | --- |
| H i | 0.1957 | 0.9681 | 0.1476 | 0.0287 | 0.0372 | 0.1411 | 0.0690 | 5.45 |
| H i | 0.1489 | 0.3435 | 0.1705 | 0.0314 | 0.0452 | 0.0554 | 0.0440 | 3.47 |
| H i | 0.3600 | 0.8441 | 0.3287 | 0.0313 | 0.0453 | 0.0552 | 0.0439 | 3.47 |
| H i | 0.3111 | 0.4687 | 0.3523 | 0.0285 | 0.0371 | 0.1383 | 0.0680 | 5.37 |
| Li i | 0.7476 | 0.6644 | 0.1959 | 0.0156 | 0.0261 | 0.0345 | 0.0254 | 2.01 |
| Li i | 0.7624 | 0.1648 | 0.3041 | 0.0155 | 0.0259 | 0.0341 | 0.0252 | 1.99 |
| O i | 0.2639 | 0.7933 | 0.1370 | 0.0150 | 0.0228 | 0.0321 | 0.0233 | 1.84 |
| O i | 0.8503 | 0.3010 | 0.1692 | 0.0124 | 0.0256 | 0.0428 | 0.0269 | 2.13 |
| O i | 0.6585 | 0.8014 | 0.3305 | 0.0125 | 0.0254 | 0.0426 | 0.0268 | 2.12 |
| O i | 0.2456 | 0.2935 | 0.3628 | 0.0150 | 0.0227 | 0.0319 | 0.0232 | 1.83 |
| Ag i | 0.7715 | 0.2533 | 0.0157 | 0.0128 | 0.0242 | 0.0259 | 0.0209 | 1.65 |
| Ag i | 0.7293 | 0.7533 | 0.4844 | 0.0128 | 0.0243 | 0.0266 | 0.0212 | 1.68 |

| T (K) | Mean U of H | Mean U of Li | Mean U of O | Mean U of Ag |
| --- | --- | --- | --- | --- |
| 0 | 0.0236 | 0.0076 | 0.0052 | 0.0024 |
| 100 | 0.0310 | 0.0117 | 0.0100 | 0.0073 |
| 200 | 0.0429 | 0.0182 | 0.0173 | 0.0142 |
| 300 | 0.0562 | 0.0253 | 0.0251 | 0.0211 |
| 400 | 0.0703 | 0.0327 | 0.0330 | 0.0280 |
| 600 | 0.0999 | 0.0479 | 0.0490 | 0.0420 |
| 900 | 0.1455 | 0.0711 | 0.0731 | 0.0629 |

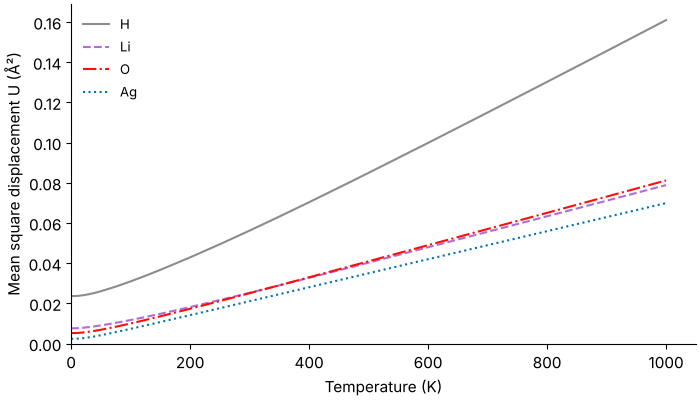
The harmonic mean square displacement along one direction in S420, averaged over directions and over each element's atoms. What remains at 0 K is zero-point motion.

#### The strongest X-ray line, worked through

For 0 0 2, d = 6.7536 Å, so 2θ = 13.10° and sin θ/λ = 0.0740 per Å. Each element's sum is over its atoms in the calculated cell of 24, and holds their phases and thermal factors.

| Element | f (electrons) | Sum, real part | Imaginary part |
| --- | --- | --- | --- |
| H | 0.92 | −3.253 | 0.000 |
| Li | 2.46 | −3.089 | 0.000 |
| O | 7.57 | −2.704 | 0.000 |
| Ag | 45.21 | 3.901 | 0.000 |

Adding f times each sum gives |F| = 145.3 electrons. The line's strength is |F|² times the number of equivalent reflections, 2, times the Lorentz and polarisation factor (1 + cos²2θ)/(sin²θ·cos θ) = 150.8. Neutrons have the same form without the factor 1 + cos²2θ.

#### Lines

From 2θ = 3.1° to 70°, 104 distinct reflections reach 1% of the strongest for X-rays or for neutrons. Reflections that overlap are listed apart.

| h k l | d (Å) | 2θ (°) | Equivalents | X-ray F (electrons) | X-ray strength (strongest = 100) | Neutron F (fm) | Neutron strength (strongest = 100) |
| --- | --- | --- | --- | --- | --- | --- | --- |
| 0 0 2 | 6.7536 | 13.10 | 2 | 145.3 | 100.0 | 25.4 | 100.0 |
| 0 1 1 | 4.9749 | 17.81 | 2 | 3.3 | 0.0 | 3.5 | 1.0 |
| 0 1 2 | 4.1952 | 21.16 | 2 | 26.1 | 1.2 | 1.9 | 0.2 |
| 0 1 −2 | 4.1910 | 21.18 | 2 | 26.0 | 1.2 | 1.9 | 0.2 |
| 0 0 4 | 3.3768 | 26.37 | 2 | 111.9 | 14.0 | 5.8 | 1.3 |
| 1 0 1 | 3.0991 | 28.78 | 2 | 43.8 | 1.8 | 13.8 | 6.4 |
| 1 0 −1 | 3.0331 | 29.42 | 2 | 9.7 | 0.1 | 10.2 | 3.3 |
| 0 1 4 | 2.8567 | 31.29 | 2 | 49.6 | 1.9 | 1.1 | 0.0 |
| 0 1 −4 | 2.8541 | 31.32 | 2 | 49.6 | 1.9 | 1.2 | 0.0 |
| 1 1 1 | 2.6827 | 33.37 | 2 | 148.8 | 15.0 | 42.7 | 46.2 |
| 1 −1 1 | 2.6803 | 33.40 | 2 | 149.1 | 15.0 | 42.8 | 46.1 |
| 0 2 0 | 2.6744 | 33.48 | 2 | 182.5 | 22.3 | 61.8 | 95.9 |
| 1 1 −1 | 2.6390 | 33.94 | 2 | 175.5 | 20.0 | 53.5 | 70.2 |
| −1 1 1 | 2.6378 | 33.96 | 2 | 176.2 | 20.2 | 53.8 | 70.9 |
| 0 2 1 | 2.6240 | 34.14 | 2 | 17.0 | 0.2 | 10.7 | 2.8 |
| 0 2 −1 | 2.6230 | 34.16 | 2 | 17.4 | 0.2 | 10.8 | 2.8 |
| 0 2 2 | 2.4874 | 36.08 | 2 | 124.7 | 8.8 | 11.7 | 3.0 |
| 0 2 −2 | 2.4857 | 36.11 | 2 | 124.7 | 8.8 | 11.5 | 2.9 |
| 1 1 3 | 2.3691 | 37.95 | 2 | 100.6 | 5.2 | 26.3 | 13.8 |
| 1 −1 3 | 2.3668 | 37.99 | 2 | 100.0 | 5.1 | 26.5 | 14.0 |
| 1 1 −3 | 2.2817 | 39.46 | 2 | 109.8 | 5.6 | 22.1 | 9.1 |
| −1 1 3 | 2.2817 | 39.46 | 2 | 109.1 | 5.6 | 22.4 | 9.4 |
| 0 0 6 | 2.2512 | 40.02 | 2 | 151.0 | 10.3 | 24.4 | 10.8 |
| 1 0 5 | 2.1011 | 43.01 | 2 | 90.1 | 3.1 | 4.3 | 0.3 |
| 0 2 4 | 2.0976 | 43.09 | 2 | 101.0 | 3.9 | 13.5 | 2.9 |
| 0 2 −4 | 2.0955 | 43.14 | 2 | 101.3 | 3.9 | 13.5 | 2.9 |
| 0 1 6 | 2.0757 | 43.57 | 2 | 87.6 | 2.9 | 34.9 | 19.0 |
| 0 1 −6 | 2.0741 | 43.60 | 2 | 87.7 | 2.9 | 35.0 | 19.1 |
| 1 2 0 | 2.0389 | 44.40 | 2 | 1.3 | 0.0 | 18.3 | 5.1 |
| 1 −2 0 | 2.0373 | 44.43 | 2 | 1.9 | 0.0 | 18.9 | 5.4 |
| 1 2 −1 | 2.0065 | 45.15 | 2 | 5.6 | 0.0 | 14.5 | 3.1 |
| −1 2 1 | 2.0055 | 45.18 | 2 | 6.0 | 0.0 | 13.5 | 2.7 |
| 1 2 2 | 1.9696 | 46.05 | 2 | 1.4 | 0.0 | 11.3 | 1.8 |
| 1 −2 2 | 1.9673 | 46.10 | 2 | 1.3 | 0.0 | 11.2 | 1.8 |
| 1 1 5 | 1.9566 | 46.37 | 2 | 106.5 | 3.7 | 35.1 | 17.2 |
| 1 −1 5 | 1.9548 | 46.41 | 2 | 106.9 | 3.7 | 35.3 | 17.4 |
| 1 2 −2 | 1.9347 | 46.93 | 2 | 11.6 | 0.0 | 14.6 | 2.9 |
| −1 2 2 | 1.9341 | 46.94 | 2 | 11.0 | 0.0 | 14.9 | 3.0 |
| 1 2 3 | 1.8803 | 48.37 | 2 | 35.3 | 0.4 | 12.0 | 1.9 |
| 1 −2 3 | 1.8779 | 48.43 | 2 | 34.8 | 0.4 | 12.5 | 2.0 |
| −1 1 5 | 1.8754 | 48.50 | 2 | 102.7 | 3.1 | 25.6 | 8.5 |
| 1 1 −5 | 1.8751 | 48.51 | 2 | 102.9 | 3.1 | 25.6 | 8.5 |
| 0 1 7 | 1.8157 | 50.21 | 2 | 3.1 | 0.0 | 9.4 | 1.1 |
| 0 1 −7 | 1.8145 | 50.24 | 2 | 3.4 | 0.0 | 9.2 | 1.0 |
| 0 3 1 | 1.7679 | 51.66 | 2 | 8.8 | 0.0 | 13.5 | 2.1 |
| 0 3 −1 | 1.7674 | 51.68 | 2 | 8.7 | 0.0 | 13.3 | 2.1 |
| 0 2 6 | 1.7231 | 53.11 | 2 | 114.9 | 3.2 | 43.6 | 21.3 |
| 0 2 −6 | 1.7214 | 53.17 | 2 | 115.2 | 3.2 | 44.1 | 21.7 |
| 0 0 8 | 1.6884 | 54.29 | 2 | 82.0 | 1.5 | 28.5 | 8.7 |
| 1 0 7 | 1.6820 | 54.51 | 2 | 105.6 | 2.5 | 39.2 | 16.5 |
| 0 3 3 | 1.6583 | 55.36 | 2 | 2.1 | 0.0 | 21.8 | 5.0 |
| 0 3 −3 | 1.6571 | 55.40 | 2 | 2.3 | 0.0 | 21.8 | 4.9 |
| 1 2 5 | 1.6533 | 55.54 | 2 | 71.2 | 1.1 | 27.1 | 7.6 |
| 1 −2 5 | 1.6512 | 55.62 | 2 | 71.6 | 1.1 | 27.0 | 7.6 |
| 0 1 8 | 1.6106 | 57.15 | 2 | 86.3 | 1.5 | 12.5 | 1.6 |
| 1 0 −7 | 1.6105 | 57.15 | 2 | 73.4 | 1.1 | 38.4 | 14.7 |
| 0 1 −8 | 1.6096 | 57.18 | 2 | 86.4 | 1.5 | 12.6 | 1.6 |
| 1 1 7 | 1.6051 | 57.36 | 2 | 88.6 | 1.6 | 31.8 | 10.0 |
| 1 −1 7 | 1.6039 | 57.41 | 2 | 88.8 | 1.6 | 31.8 | 10.0 |
| −1 2 5 | 1.6031 | 57.44 | 2 | 37.0 | 0.3 | 13.6 | 1.8 |
| 1 2 −5 | 1.6027 | 57.45 | 2 | 37.1 | 0.3 | 14.1 | 2.0 |
| 2 0 0 | 1.5738 | 58.61 | 2 | 121.7 | 2.8 | 31.5 | 9.5 |
| 2 0 2 | 1.5495 | 59.62 | 2 | 74.9 | 1.0 | 9.2 | 0.8 |
| 1 3 1 | 1.5461 | 59.76 | 2 | 101.6 | 1.9 | 26.1 | 6.3 |
| 1 −3 1 | 1.5448 | 59.82 | 2 | 101.9 | 1.9 | 27.0 | 6.7 |
| −1 1 7 | 1.5423 | 59.93 | 2 | 117.8 | 2.5 | 43.2 | 17.2 |
| 1 1 −7 | 1.5419 | 59.94 | 2 | 117.6 | 2.5 | 43.0 | 17.1 |
| 1 3 −1 | 1.5374 | 60.14 | 2 | 111.9 | 2.3 | 39.2 | 14.1 |
| −1 3 1 | 1.5367 | 60.17 | 2 | 112.8 | 2.3 | 40.4 | 15.0 |
| 1 2 6 | 1.5361 | 60.19 | 2 | 3.8 | 0.0 | 18.3 | 3.1 |
| 1 −2 6 | 1.5342 | 60.28 | 2 | 3.0 | 0.0 | 18.3 | 3.1 |
| 1 3 2 | 1.5208 | 60.87 | 2 | 15.8 | 0.0 | 33.7 | 10.2 |
| 1 −3 2 | 1.5192 | 60.94 | 2 | 15.5 | 0.0 | 32.7 | 9.6 |
| 2 0 −2 | 1.5165 | 61.05 | 2 | 101.8 | 1.8 | 47.2 | 20.0 |
| 2 1 0 | 1.5102 | 61.34 | 2 | 33.8 | 0.2 | 24.2 | 5.2 |
| 2 −1 0 | 1.5095 | 61.37 | 2 | 34.0 | 0.2 | 25.1 | 5.6 |
| 1 3 −2 | 1.5043 | 61.60 | 2 | 21.4 | 0.1 | 34.4 | 10.5 |
| −1 3 2 | 1.5039 | 61.62 | 2 | 20.0 | 0.1 | 32.8 | 9.5 |
| 2 1 2 | 1.4887 | 62.32 | 2 | 28.8 | 0.1 | 13.3 | 1.5 |
| −1 2 6 | 1.4880 | 62.35 | 2 | 4.8 | 0.0 | 18.3 | 2.9 |
| 2 −1 2 | 1.4879 | 62.36 | 2 | 28.6 | 0.1 | 14.2 | 1.8 |
| 1 2 −6 | 1.4875 | 62.38 | 2 | 5.4 | 0.0 | 18.5 | 3.0 |
| 1 3 −3 | 1.4561 | 63.88 | 2 | 84.9 | 1.1 | 2.0 | 0.0 |
| −1 3 3 | 1.4560 | 63.88 | 2 | 83.7 | 1.1 | 3.8 | 0.1 |
| 2 0 4 | 1.4539 | 63.99 | 2 | 73.0 | 0.8 | 23.6 | 4.7 |
| 0 2 8 | 1.4284 | 65.27 | 2 | 71.7 | 0.8 | 28.3 | 6.5 |
| 0 2 −8 | 1.4270 | 65.34 | 2 | 71.9 | 0.8 | 28.0 | 6.4 |
| 1 2 7 | 1.4247 | 65.46 | 2 | 84.4 | 1.1 | 33.3 | 9.0 |
| 1 3 4 | 1.4236 | 65.52 | 2 | 12.7 | 0.0 | 18.6 | 2.8 |
| 1 −2 7 | 1.4230 | 65.55 | 2 | 84.7 | 1.1 | 34.3 | 9.5 |
| 1 −3 4 | 1.4218 | 65.61 | 2 | 12.1 | 0.0 | 18.0 | 2.6 |
| 2 0 −4 | 1.4006 | 66.73 | 2 | 75.5 | 0.8 | 23.3 | 4.3 |
| 0 3 6 | 1.3984 | 66.85 | 2 | 60.2 | 0.5 | 26.0 | 5.3 |
| −1 3 4 | 1.3971 | 66.92 | 2 | 7.5 | 0.0 | 19.2 | 2.9 |
| 0 3 −6 | 1.3970 | 66.93 | 2 | 60.3 | 0.5 | 26.0 | 5.3 |
| 1 3 −4 | 1.3970 | 66.93 | 2 | 7.2 | 0.0 | 19.7 | 3.0 |
| −1 2 7 | 1.3800 | 67.86 | 2 | 59.8 | 0.5 | 20.8 | 3.4 |
| 1 2 −7 | 1.3794 | 67.89 | 2 | 59.8 | 0.5 | 19.2 | 2.9 |
| 1 3 5 | 1.3604 | 68.98 | 2 | 77.0 | 0.8 | 19.7 | 2.9 |
| 1 −3 5 | 1.3586 | 69.08 | 2 | 77.9 | 0.8 | 19.8 | 3.0 |
| 2 2 0 | 1.3569 | 69.18 | 2 | 98.0 | 1.3 | 34.5 | 8.9 |
| 2 −2 0 | 1.3559 | 69.23 | 2 | 98.4 | 1.3 | 36.1 | 9.8 |
| 2 2 1 | 1.3558 | 69.24 | 2 | 6.8 | 0.0 | 22.5 | 3.8 |
| 2 −2 1 | 1.3547 | 69.30 | 2 | 5.0 | 0.0 | 20.0 | 3.0 |

### Limits

As a test, six supercells were drawn from the harmonic phonons' own distribution of displacements, with zero-point motion. This is the rms force that the harmonic constants miss in them, as a share of the whole, at the first of 100, 300 and 600 K where it passes 40%. A large share need not shift an element's mean frequency much.

| T (K) | All atoms of S420 | H | Li | O | Ag |
| --- | --- | --- | --- | --- | --- |
| 100 | 50% | 51% | 29% | 51% | 21% |

Texture, absorption, anomalous scattering and diffuse scattering are left out. No thermal expansion could be calculated for S420, so its cell is the static one, and a warm sample's lines would shift. With the force constants interpolated between the supercell's own wave vectors, S420 has imaginary modes down to 0.19i THz, which are left out of any sum that meets them. At q = (1/8, 0, 0) in the conventional cell's reciprocal axes, interpolation gives 0.19i THz, and a supercell that holds that wave vector gives 0.32 THz. So that mode is an artefact of the interpolation. In S420 50% of the rms force at 100 K isn't harmonic, so its values at that temperature and above are rough. No separate long-range electric term is added to the phonons, so the splitting of longitudinal from transverse optical modes is missing at Γ and rough near it. Ordinary hydrogen gives neutrons a large incoherent background, and the deuteride's strengths would differ.
